# Simulated properties of MnAsTe4F, polymorph S49

The nominal charges in MnAsTe4F are Mn +4, As +5, Te -2 and F -1. A structure search gave the polymorphs and their orderings their names. “The learned potential” is the interatomic potential of that search. These logs supplement a report on the compound, whose other calculations supply the inputs that aren't derived here.

S49, an ordered state, as relaxed in r²SCAN+rVV10 with no U, in fractional coordinates:
P1; a 4.077, b 13.899, c 20.698, α 71.7, β 89.9, γ 89.8
Mn 0.478 0.347 0.684
Mn 0.977 0.439 0.779
Mn 0.475 0.981 0.337
Mn 0.973 0.083 0.432
Mn 0.477 0.645 0.016
Mn 0.977 0.760 0.099
Te 0.974 0.616 0.645
Te 0.977 0.242 0.879
Te 0.979 0.930 0.726
Te 0.487 0.316 0.559
Te 0.479 0.535 0.574
Te 0.470 0.350 0.373
Te 0.482 0.126 0.539
Te 0.479 0.145 0.776
Te 0.474 0.833 0.262
Te 0.980 0.893 0.536
Te 0.979 0.549 0.417
Te 0.474 0.166 0.232
Te 0.972 0.257 0.300
Te 0.477 0.024 0.027
Te 0.974 0.922 0.158
Te 0.477 0.796 0.455
Te 0.471 0.496 0.944
Te 0.977 0.570 0.212
Te 0.976 0.217 0.086
Te 0.479 0.819 0.898
Te 0.977 0.923 0.952
Te 0.477 0.710 0.718
Te 0.972 0.593 0.843
Te 0.472 0.460 0.137
As 0.980 0.127 0.691
As 0.479 0.916 0.632
As 0.978 0.745 0.381
As 0.465 0.549 0.313
As 0.977 0.410 0.062
As 0.476 0.228 0.976
F 0.978 0.359 0.705
F 0.477 0.426 0.759
F 0.974 0.990 0.357
F 0.473 0.065 0.406
F 0.977 0.661 0.035
F 0.477 0.744 0.082
Mn has 6 or 7 Te/F at 2.09–3.23 Å; As has 3 to 6 Te at 2.57–3.03 Å (uncounted ones from 3.10); Te–Te contacts of 2.80–3.17 Å.
By those neighbours, the Mn polyhedra share corners and edges with one another and form chains; the As polyhedra share corners and edges with one another and form chains. All the bonds between cations and anions together form sheets.

A calculation below may use another cell or other axes, or relax the structure again.

## Powder patterns and thermal motion of polymorph S49

DFT here is VASP in r²SCAN+rVV10.

The phonons here are calculated in the learned interatomic potential that was used for the structure search.

A powder pattern is how a laboratory would recognise the phase. The lines' places follow from the cell by Bragg's law, λ = 2d sin θ, and their strengths from the structure factor F = Σ f·exp(−2π² g·U·g)·exp(2πi g·r), summed over the atoms. Here g is the reciprocal vector of length 1/d, r an atom's place, U its tensor of mean square displacements, and f its scattering strength. For X-rays f starts at the atomic number and falls with sin θ/λ, and for neutrons it's a fixed length, which doesn't grow with the atomic number. Both come from standard tables for neutral, natural atoms. The wavelength is set to λ = 1.5406 Å (copper Kα₁) throughout.

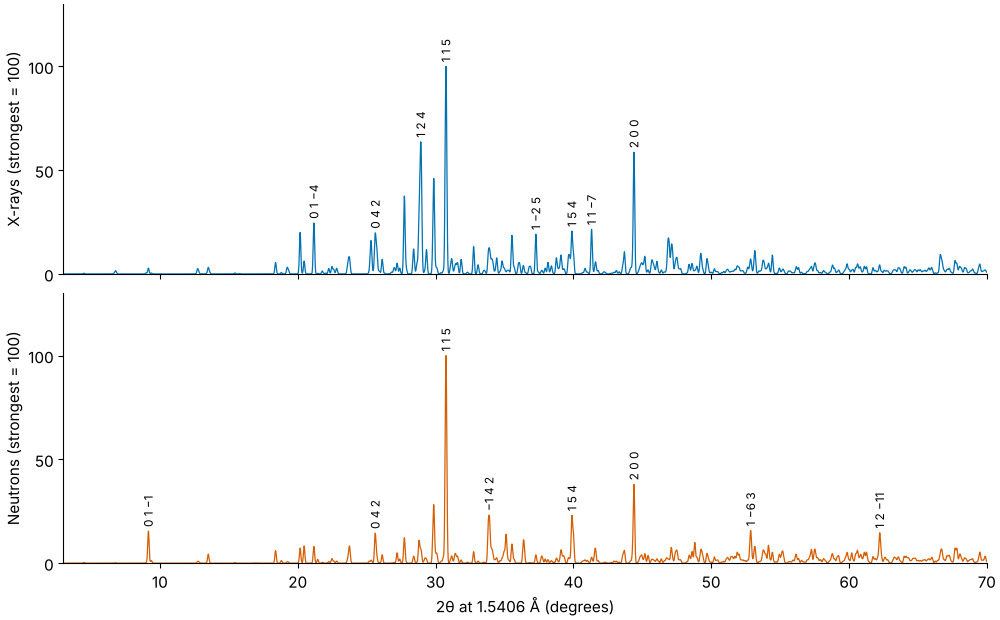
The calculated powder pattern of S49, for X-rays (top) and neutrons (bottom). Lines are given a full width of 0.12°, and some strong peaks are labelled, in the conventional cell of S49, by the reflection that adds the most at their top.

### Polymorph S49

DFT's static cell, in P1, has a = 4.077, b = 13.899 and c = 20.698 Å, with α = 71.7°, β = 89.9° and γ = 89.8°. No thermal expansion could be calculated for it, so that cell is used, and a warm sample's lines would shift.

Its harmonic phonons in the learned potential aren't all real as interpolated, so no thermal factors are applied, and the lines at high angles are too strong.

#### The strongest X-ray line, worked through

For 1 1 5, d = 2.9073 Å, so 2θ = 30.73° and sin θ/λ = 0.1720 per Å. Each element's sum is over its atoms in the calculated cell of 42, and holds their phases.

| Element | f (electrons) | Sum, real part | Imaginary part |
| --- | --- | --- | --- |
| F | 7.19 | −0.856 | −4.784 |
| Mn | 19.97 | 0.912 | 5.624 |
| As | 27.36 | −4.611 | −3.392 |
| Te | 43.40 | −9.941 | −15.366 |

Adding f times each sum gives |F| = 873.1 electrons. The line's strength is |F|² times the number of equivalent reflections, 2, times the Lorentz and polarisation factor (1 + cos²2θ)/(sin²θ·cos θ) = 25.7. Neutrons have the same form without the factor 1 + cos²2θ.

#### Lines

From 2θ = 3.1° to 70°, 459 distinct reflections reach 1% of the strongest for X-rays or for neutrons. These are the 150 strongest. Reflections that overlap are listed apart.

| h k l | d (Å) | 2θ (°) | Equivalents | X-ray F (electrons) | X-ray strength (strongest = 100) | Neutron F (fm) | Neutron strength (strongest = 100) |
| --- | --- | --- | --- | --- | --- | --- | --- |
| 0 1 −1 | 9.6400 | 9.17 | 2 | 54.3 | 4.7 | 29.1 | 26.0 |
| 0 0 3 | 6.5493 | 13.51 | 2 | 82.8 | 5.0 | 22.6 | 7.3 |
| 0 2 −2 | 4.8200 | 18.39 | 2 | 154.5 | 9.2 | 36.3 | 10.2 |
| 0 3 1 | 4.6121 | 19.23 | 2 | 118.9 | 5.0 | 11.9 | 1.0 |
| 0 3 0 | 4.3980 | 20.17 | 2 | 324.0 | 33.4 | 43.6 | 12.3 |
| 0 3 3 | 4.3364 | 20.46 | 2 | 183.0 | 10.3 | 47.2 | 14.0 |
| 0 1 −4 | 4.1924 | 21.18 | 2 | 377.8 | 41.1 | 48.0 | 13.5 |
| 0 3 4 | 3.9518 | 22.48 | 2 | 152.6 | 5.9 | 26.4 | 3.7 |
| 1 1 2 | 3.7458 | 23.73 | 2 | 165.1 | 6.2 | 39.4 | 7.3 |
| −1 1 2 | 3.7387 | 23.78 | 2 | 168.1 | 6.4 | 39.3 | 7.3 |
| 1 2 1 | 3.5206 | 25.28 | 2 | 257.3 | 13.2 | 11.0 | 0.5 |
| −1 2 1 | 3.5124 | 25.34 | 2 | 251.8 | 12.5 | 12.2 | 0.6 |
| 0 1 −5 | 3.4787 | 25.59 | 2 | 188.1 | 6.9 | 18.5 | 1.4 |
| 0 4 2 | 3.4739 | 25.62 | 2 | 343.3 | 22.8 | 73.3 | 21.8 |
| 1 0 3 | 3.4631 | 25.70 | 2 | 214.6 | 8.8 | 27.0 | 2.9 |
| 1 0 −3 | 3.4597 | 25.73 | 2 | 199.2 | 7.6 | 27.3 | 3.0 |
| 0 4 3 | 3.4078 | 26.13 | 2 | 251.2 | 11.7 | 41.8 | 6.9 |
| 0 0 6 | 3.2746 | 27.21 | 2 | 225.4 | 8.6 | 48.0 | 8.3 |
| 0 4 4 | 3.2523 | 27.40 | 2 | 167.6 | 4.7 | 30.2 | 3.3 |
| 0 3 −3 | 3.2133 | 27.74 | 2 | 607.0 | 60.1 | 74.5 | 19.4 |
| 0 3 6 | 3.1421 | 28.38 | 2 | 233.5 | 8.5 | 21.6 | 1.6 |
| 1 0 4 | 3.1390 | 28.41 | 2 | 208.1 | 6.7 | 25.7 | 2.2 |
| 1 0 −4 | 3.1356 | 28.44 | 2 | 219.2 | 7.4 | 27.7 | 2.6 |
| 1 2 −2 | 3.1145 | 28.64 | 2 | 167.2 | 4.3 | 9.3 | 0.3 |
| 1 −2 2 | 3.1113 | 28.67 | 2 | 166.5 | 4.2 | 9.0 | 0.3 |
| 0 4 −1 | 3.0978 | 28.80 | 2 | 492.6 | 36.6 | 72.7 | 17.2 |
| 1 2 4 | 3.0876 | 28.89 | 2 | 680.7 | 69.4 | 47.3 | 7.3 |
| −1 2 4 | 3.0796 | 28.97 | 2 | 686.0 | 70.0 | 48.1 | 7.4 |
| 0 4 5 | 3.0408 | 29.35 | 2 | 350.7 | 17.8 | 19.3 | 1.2 |
| 1 3 0 | 2.9933 | 29.82 | 2 | 421.3 | 24.8 | 89.0 | 24.2 |
| 0 2 −5 | 2.9881 | 29.88 | 2 | 528.3 | 38.9 | 55.5 | 9.3 |
| 1 −3 0 | 2.9868 | 29.89 | 2 | 412.1 | 23.6 | 88.2 | 23.6 |
| 1 3 3 | 2.9748 | 30.02 | 2 | 155.5 | 3.3 | 41.3 | 5.1 |
| −1 3 3 | 2.9662 | 30.10 | 2 | 146.5 | 2.9 | 43.0 | 5.5 |
| 1 1 5 | 2.9073 | 30.73 | 2 | 873.1 | 100.0 | 186.3 | 100.0 |
| −1 1 5 | 2.9020 | 30.79 | 2 | 860.6 | 96.8 | 185.0 | 98.3 |
| 0 4 −2 | 2.8667 | 31.17 | 2 | 257.6 | 8.4 | 37.3 | 3.9 |
| 1 2 5 | 2.8475 | 31.39 | 2 | 182.6 | 4.2 | 42.4 | 5.0 |
| −1 2 5 | 2.8406 | 31.47 | 2 | 197.5 | 4.9 | 44.1 | 5.4 |
| 1 0 5 | 2.8310 | 31.58 | 2 | 183.9 | 4.2 | 31.9 | 2.8 |
| 1 0 −5 | 2.8279 | 31.61 | 2 | 188.9 | 4.4 | 32.4 | 2.9 |
| 0 4 6 | 2.8067 | 31.86 | 2 | 266.8 | 8.6 | 25.3 | 1.7 |
| 0 5 1 | 2.7311 | 32.77 | 2 | 438.9 | 22.0 | 60.4 | 9.3 |
| 0 5 4 | 2.7063 | 33.07 | 2 | 190.2 | 4.1 | 15.1 | 0.6 |
| 1 4 2 | 2.6478 | 33.83 | 2 | 329.5 | 11.6 | 106.0 | 27.1 |
| −1 4 2 | 2.6408 | 33.92 | 2 | 343.9 | 12.5 | 108.7 | 28.3 |
| 1 1 6 | 2.6320 | 34.03 | 2 | 178.6 | 3.4 | 40.8 | 4.0 |
| 0 2 −6 | 2.6230 | 34.16 | 2 | 199.8 | 4.2 | 31.1 | 2.3 |
| 0 5 5 | 2.6019 | 34.44 | 2 | 334.8 | 11.5 | 37.8 | 3.3 |
| 0 4 7 | 2.5742 | 34.82 | 2 | 316.0 | 10.0 | 39.5 | 3.6 |
| 0 1 8 | 2.5639 | 34.97 | 2 | 59.7 | 0.4 | 42.2 | 4.0 |
| 1 0 6 | 2.5545 | 35.10 | 2 | 75.0 | 0.6 | 73.9 | 12.3 |
| 1 0 −6 | 2.5518 | 35.14 | 2 | 71.9 | 0.5 | 73.6 | 12.2 |
| 1 3 −3 | 2.5251 | 35.52 | 2 | 414.1 | 16.4 | 61.0 | 8.2 |
| 1 −3 3 | 2.5225 | 35.56 | 2 | 419.4 | 16.8 | 61.6 | 8.3 |
| 0 5 −1 | 2.5131 | 35.70 | 2 | 239.4 | 5.4 | 37.5 | 3.1 |
| 1 3 6 | 2.4920 | 36.01 | 2 | 275.1 | 7.0 | 3.1 | 0.0 |
| −1 3 6 | 2.4857 | 36.11 | 2 | 278.0 | 7.1 | 4.2 | 0.0 |
| 1 4 −1 | 2.4689 | 36.36 | 2 | 132.8 | 1.6 | 72.7 | 11.1 |
| 0 5 6 | 2.4687 | 36.36 | 2 | 217.7 | 4.3 | 22.3 | 1.1 |
| 1 −4 1 | 2.4644 | 36.43 | 2 | 143.6 | 1.9 | 73.6 | 11.4 |
| 1 4 5 | 2.4409 | 36.79 | 2 | 240.7 | 5.1 | 12.7 | 0.3 |
| −1 4 5 | 2.4342 | 36.90 | 2 | 244.6 | 5.3 | 12.3 | 0.3 |
| 1 2 −5 | 2.4103 | 37.28 | 2 | 419.3 | 15.1 | 39.6 | 3.2 |
| 1 −2 5 | 2.4100 | 37.28 | 2 | 427.1 | 15.7 | 41.2 | 3.4 |
| 0 5 −2 | 2.3687 | 37.96 | 2 | 238.4 | 4.7 | 41.4 | 3.3 |
| 0 4 8 | 2.3566 | 38.16 | 2 | 337.9 | 9.3 | 38.6 | 2.9 |
| 0 5 7 | 2.3210 | 38.77 | 2 | 401.3 | 12.7 | 44.9 | 3.8 |
| 0 3 −6 | 2.3025 | 39.09 | 2 | 397.0 | 12.2 | 67.9 | 8.5 |
| 1 5 1 | 2.2716 | 39.64 | 2 | 364.0 | 10.0 | 22.7 | 0.9 |
| −1 5 1 | 2.2666 | 39.74 | 2 | 364.4 | 9.9 | 21.9 | 0.9 |
| 0 3 9 | 2.2587 | 39.88 | 2 | 477.2 | 16.9 | 89.7 | 14.4 |
| 1 5 4 | 2.2578 | 39.90 | 2 | 474.7 | 16.7 | 113.2 | 22.9 |
| −1 5 4 | 2.2519 | 40.01 | 2 | 463.1 | 15.8 | 111.5 | 22.1 |
| 1 −1 7 | 2.1838 | 41.31 | 2 | 506.9 | 17.6 | 27.1 | 1.2 |
| 1 1 −7 | 2.1826 | 41.33 | 2 | 513.3 | 18.1 | 27.3 | 1.2 |
| 1 1 8 | 2.1720 | 41.54 | 2 | 178.4 | 2.2 | 57.4 | 5.5 |
| −1 1 8 | 2.1689 | 41.61 | 2 | 183.4 | 2.3 | 58.9 | 5.7 |
| 0 6 6 | 2.1682 | 41.62 | 2 | 270.4 | 4.9 | 43.4 | 3.1 |
| 0 2 10 | 2.0695 | 43.71 | 2 | 528.7 | 16.9 | 78.8 | 9.4 |
| 1 4 8 | 2.0426 | 44.31 | 2 | 358.4 | 7.5 | 72.7 | 7.8 |
| 2 0 0 | 2.0387 | 44.40 | 2 | 1222.0 | 87.1 | 190.0 | 53.3 |
| −1 4 8 | 2.0380 | 44.42 | 2 | 367.0 | 7.9 | 73.6 | 8.0 |
| 1 5 7 | 2.0195 | 44.84 | 2 | 304.3 | 5.3 | 55.8 | 4.5 |
| −1 5 7 | 2.0147 | 44.96 | 2 | 311.8 | 5.5 | 56.5 | 4.6 |
| 1 6 2 | 2.0094 | 45.08 | 2 | 287.3 | 4.7 | 30.3 | 1.3 |
| 1 3 −6 | 2.0052 | 45.18 | 2 | 277.4 | 4.3 | 45.5 | 3.0 |
| −1 6 2 | 2.0051 | 45.19 | 2 | 286.5 | 4.6 | 29.9 | 1.3 |
| 1 −3 6 | 2.0046 | 45.20 | 2 | 280.5 | 4.4 | 45.8 | 3.0 |
| 0 7 2 | 1.9692 | 46.05 | 2 | 426.8 | 9.8 | 49.2 | 3.4 |
| 1 6 0 | 1.9372 | 46.86 | 2 | 646.8 | 21.6 | 42.2 | 2.4 |
| 1 −6 0 | 1.9337 | 46.95 | 2 | 633.8 | 20.7 | 39.6 | 2.1 |
| 0 5 −5 | 1.9280 | 47.10 | 2 | 570.8 | 16.6 | 92.9 | 11.5 |
| 1 0 9 | 1.9255 | 47.16 | 2 | 436.2 | 9.7 | 40.1 | 2.1 |
| 1 0 −9 | 1.9237 | 47.21 | 2 | 424.8 | 9.2 | 39.6 | 2.1 |
| 1 6 6 | 1.9166 | 47.39 | 2 | 305.4 | 4.7 | 61.8 | 5.0 |
| 0 7 6 | 1.9145 | 47.45 | 2 | 295.2 | 4.4 | 47.5 | 3.0 |
| −1 6 6 | 1.9121 | 47.51 | 2 | 301.3 | 4.5 | 61.8 | 5.0 |
| 0 2 11 | 1.8796 | 48.39 | 2 | 370.0 | 6.6 | 55.8 | 4.0 |
| 0 6 9 | 1.8712 | 48.62 | 2 | 363.7 | 6.3 | 79.1 | 7.9 |
| 1 −2 8 | 1.8644 | 48.81 | 2 | 138.7 | 0.9 | 81.3 | 8.3 |
| 1 2 −8 | 1.8641 | 48.82 | 2 | 121.9 | 0.7 | 79.3 | 7.9 |
| 0 1 11 | 1.8490 | 49.24 | 2 | 487.7 | 11.0 | 63.2 | 4.9 |
| 2 −1 4 | 1.8336 | 49.68 | 2 | 310.7 | 4.4 | 47.8 | 2.8 |
| 2 1 −4 | 1.8332 | 49.69 | 2 | 308.4 | 4.3 | 48.0 | 2.8 |
| 0 4 11 | 1.8300 | 49.79 | 2 | 314.7 | 4.5 | 42.4 | 2.2 |
| 1 7 2 | 1.7750 | 51.44 | 2 | 185.6 | 1.4 | 62.4 | 4.5 |
| −1 7 2 | 1.7715 | 51.55 | 2 | 188.5 | 1.5 | 63.1 | 4.6 |
| 2 4 2 | 1.7603 | 51.90 | 2 | 275.0 | 3.1 | 72.6 | 6.0 |
| −2 4 2 | 1.7562 | 52.03 | 2 | 284.2 | 3.3 | 73.9 | 6.2 |
| 0 8 4 | 1.7370 | 52.65 | 2 | 348.9 | 4.8 | 44.2 | 2.2 |
| 1 6 −3 | 1.7315 | 52.83 | 2 | 368.2 | 5.3 | 109.5 | 13.2 |
| 1 −6 3 | 1.7295 | 52.90 | 2 | 366.6 | 5.3 | 109.6 | 13.2 |
| 2 3 −3 | 1.7223 | 53.14 | 2 | 479.2 | 8.9 | 72.5 | 5.7 |
| 2 −3 3 | 1.7206 | 53.19 | 2 | 498.3 | 9.6 | 76.6 | 6.4 |
| 2 4 −1 | 1.7044 | 53.74 | 2 | 402.2 | 6.1 | 72.8 | 5.7 |
| 2 −4 1 | 1.7015 | 53.84 | 2 | 398.3 | 6.0 | 72.3 | 5.6 |
| 1 −1 10 | 1.6927 | 54.14 | 2 | 285.0 | 3.0 | 82.0 | 7.1 |
| 1 1 −10 | 1.6918 | 54.17 | 2 | 285.8 | 3.0 | 82.3 | 7.2 |
| 2 2 −5 | 1.6842 | 54.44 | 2 | 433.1 | 6.9 | 56.6 | 3.4 |
| 2 −2 5 | 1.6839 | 54.44 | 2 | 426.2 | 6.7 | 54.4 | 3.1 |
| 0 8 7 | 1.6697 | 54.95 | 2 | 307.0 | 3.4 | 74.5 | 5.7 |
| 1 7 −1 | 1.6651 | 55.11 | 2 | 195.4 | 1.4 | 77.5 | 6.2 |
| 1 −7 1 | 1.6627 | 55.20 | 2 | 200.1 | 1.4 | 78.3 | 6.3 |
| 0 0 12 | 1.6373 | 56.13 | 2 | 233.3 | 1.9 | 68.4 | 4.7 |
| 2 5 1 | 1.6356 | 56.19 | 2 | 368.7 | 4.6 | 60.6 | 3.7 |
| −2 5 1 | 1.6318 | 56.33 | 2 | 365.8 | 4.5 | 60.1 | 3.6 |
| 1 −3 9 | 1.6071 | 57.28 | 2 | 156.1 | 0.8 | 64.5 | 4.0 |
| 1 3 −9 | 1.6071 | 57.28 | 2 | 163.1 | 0.9 | 65.2 | 4.1 |
| 0 2 −11 | 1.6017 | 57.49 | 2 | 254.9 | 2.1 | 77.5 | 5.8 |
| 0 5 −8 | 1.5686 | 58.82 | 2 | 370.2 | 4.2 | 59.1 | 3.2 |
| 1 8 1 | 1.5612 | 59.13 | 2 | 200.8 | 1.2 | 66.6 | 4.1 |
| −1 8 1 | 1.5586 | 59.24 | 2 | 208.2 | 1.3 | 68.4 | 4.3 |
| 0 5 13 | 1.5363 | 60.19 | 2 | 279.6 | 2.3 | 92.8 | 7.7 |
| 2 −3 6 | 1.5261 | 60.63 | 2 | 338.1 | 3.3 | 69.2 | 4.2 |
| 2 3 9 | 1.5151 | 61.12 | 2 | 413.9 | 4.8 | 89.7 | 7.1 |
| −2 3 9 | 1.5117 | 61.27 | 2 | 409.3 | 4.7 | 89.6 | 7.0 |
| 1 −2 11 | 1.4910 | 62.21 | 2 | 339.1 | 3.1 | 103.4 | 9.1 |
| 1 2 −11 | 1.4906 | 62.23 | 2 | 342.4 | 3.2 | 104.3 | 9.3 |
| 2 2 10 | 1.4537 | 64.00 | 2 | 462.9 | 5.5 | 80.4 | 5.3 |
| −2 2 10 | 1.4510 | 64.13 | 2 | 444.4 | 5.0 | 77.0 | 4.8 |
| 1 4 −10 | 1.4029 | 66.61 | 2 | 477.5 | 5.3 | 38.0 | 1.1 |
| 1 −4 10 | 1.4028 | 66.61 | 2 | 482.3 | 5.5 | 38.9 | 1.2 |
| 2 5 −5 | 1.4015 | 66.68 | 2 | 504.9 | 6.0 | 93.1 | 6.7 |
| 2 −5 5 | 1.4001 | 66.76 | 2 | 505.2 | 6.0 | 92.6 | 6.6 |
| 2 6 9 | 1.3805 | 67.84 | 2 | 326.1 | 2.4 | 80.6 | 4.9 |
| −2 6 9 | 1.3766 | 68.05 | 2 | 305.6 | 2.1 | 77.5 | 4.5 |
| 2 1 11 | 1.3706 | 68.39 | 2 | 422.3 | 4.0 | 63.3 | 3.0 |
| −2 1 11 | 1.3686 | 68.50 | 2 | 422.6 | 4.0 | 63.0 | 3.0 |
| 0 6 −9 | 1.3513 | 69.51 | 2 | 427.9 | 3.9 | 81.8 | 4.9 |

### Limits

Texture, absorption, anomalous scattering and diffuse scattering are left out. No thermal factors or expansion could be calculated for S49, since too many of its interpolated phonons in the learned potential are imaginary. The neutron pattern is the nuclei's alone, with no magnetic lines. Fluorescence from Mn would raise the background at this wavelength (copper Kα₁).
